# Simulated properties of Al3Co2Cu9B2P2Cl36, polymorph S166

The nominal charges in Al3Co2Cu9B2P2Cl36 are Al +3, Co +3, Cu +1, B +3, P +3 and Cl -1. A structure search gave the polymorphs and their orderings their names. “The learned potential” is the interatomic potential of that search. Our DFT code, like VASP, is a plane-wave DFT code. r²SCAN+EpsX is a hybrid whose share of exact exchange is set by the crystal's calculated ε∞. These logs supplement a report on the compound, whose other calculations supply the inputs that aren't derived here.

S166, an ordered state, as relaxed in r²SCAN+rVV10 with no U, in fractional coordinates:
P1; a 11.616, b 11.733, c 11.901, α 67.5, β 62.6, γ 66.1
Al 0.710 0.859 0.540
Al 0.486 0.310 0.653
Al 0.244 0.772 0.760
Co 0.035 0.207 0.864
Co 0.782 0.698 0.971
Cu 0.853 0.533 0.729
Cu 0.734 0.260 0.791
Cu 0.589 0.587 0.612
Cu 0.367 0.036 0.705
Cu 0.134 0.483 0.813
Cu 0.890 0.951 0.906
Cu 0.925 0.403 0.025
Cu 0.794 0.657 0.276
Cu 0.325 0.307 0.276
B 0.580 0.099 0.094
B 0.039 0.400 0.307
P 0.385 0.461 0.264
P 0.154 0.950 0.312
Cl 0.069 0.398 0.718
Cl 0.221 0.068 0.902
Cl 0.954 0.134 0.771
Cl 0.886 0.227 0.069
Cl 0.828 0.869 0.811
Cl 0.986 0.566 0.993
Cl 0.714 0.575 0.923
Cl 0.654 0.709 0.182
Cl 0.592 0.267 0.001
Cl 0.748 0.994 0.107
Cl 0.517 0.038 0.023
Cl 0.462 0.105 0.271
Cl 0.372 0.615 0.111
Cl 0.576 0.419 0.250
Cl 0.187 0.388 0.148
Cl 0.269 0.548 0.416
Cl 0.170 0.115 0.191
Cl 0.332 0.844 0.318
Cl 0.090 0.866 0.248
Cl 0.030 0.977 0.484
Cl 0.980 0.575 0.317
Cl 0.107 0.296 0.439
Cl 0.900 0.356 0.321
Cl 0.776 0.446 0.646
Cl 0.747 0.032 0.405
Cl 0.895 0.722 0.563
Cl 0.633 0.777 0.460
Cl 0.564 0.885 0.729
Cl 0.520 0.491 0.523
Cl 0.670 0.180 0.679
Cl 0.416 0.229 0.568
Cl 0.337 0.346 0.839
Cl 0.287 0.946 0.618
Cl 0.419 0.636 0.802
Cl 0.181 0.687 0.672
Cl 0.096 0.812 0.944
Al has 4 Cl at 2.11–2.20 Å; Co has 4 Cl at 2.22–2.32 Å; Cu has 2 to 4 Cl at 2.12–2.45 Å; B has 4 Cl at 1.80–1.92 Å; P has 3 or 4 Cl at 1.93–2.04 Å; Cu–P contacts of 2.12 Å.
By those neighbours, no two Al share an anion; no two Co share an anion; the Cu polyhedra share corners with one another and form isolated groups; no two B share an anion; no two P share an anion. All the bonds between cations and anions together form isolated groups and sheets.

A calculation below may use another cell or other axes, or relax the structure again.

## Magnetism of Al3Co2Cu9B2P2Cl36, polymorph S166

These runs look for the magnetic ground state. They fix a Hubbard U, try several fillings of the open shells, and go on to compare spin orders where there are any to compare.

Starting structure, polymorph S166, as r²SCAN+rVV10 relaxed it
atoms  volume (Å³ an atom)
54     23.640

Our DFT code, linear response in r²SCAN+U, polymorph S166, in a first state, with U in = Co 4.0 eV, cell repeated 1×1×1
Crystal: 54 atoms, lattice volume = 1276.580 Å³
Co (atom 43 and its equivalents): n₀ = 7.2833, χ₀ = -0.1111 eV⁻¹, χ = -0.0743 eV⁻¹, U = 4.463 eV
Co (atom 44 and its equivalents): n₀ = 7.2892, χ₀ = -0.1133 eV⁻¹, χ = -0.0753 eV⁻¹, U = 4.456 eV

Our DFT code, linear response in r²SCAN+U, polymorph S166, in the lowest state of the search below, with U in = Co 4.46 eV, cell repeated 1×1×1
Crystal: 54 atoms, lattice volume = 1276.580 Å³
Co (atom 43 and its equivalents): n₀ = 7.2682, χ₀ = -0.1018 eV⁻¹, χ = -0.0702 eV⁻¹, U = 4.420 eV
Co (atom 44 and its equivalents): n₀ = 7.2739, χ₀ = -0.1039 eV⁻¹, χ = -0.0712 eV⁻¹, U = 4.414 eV

U by element, polymorph S166. The U used comes from the state before the last search, as the mean over that element's sites, and the last column is how far it moves when recalculated in that search's lowest state
element  U used (eV)  from             change (eV)
Co       4.46         linear response  -0.04

Occupation-matrix control in r²SCAN+U, polymorph S166, Co with 7 electrons: 12 of 12 starts converged (the shell has 10 high-spin fillings), and the lowest 10 are listed
start                            above lowest (eV an ion)  gap (eV)  moments (μB)
↑ z2 xz yz x2-y2 xy, ↓ z2 x2-y2  0.0000                    0.81      Co +2.60,+2.59
↑ z2 xz x2-y2 xy, ↓ z2 x2-y2 xy  0.0000                    0.81      Co +2.60,+2.59
↑ z2 yz x2-y2 xy, ↓ z2 x2-y2 xy  0.0001                    0.81      Co +2.60,+2.59
↑ z2 xz yz x2-y2 xy, ↓ x2-y2 xy  0.0003                    0.81      Co +2.60,+2.59
↑ z2 xz yz x2-y2 xy, ↓ yz x2-y2  0.3578                    0.78      Co +2.63,+2.62
↑ z2 xz yz x2-y2 xy, ↓ z2 yz     0.3580                    0.79      Co +2.63,+2.62
↑ z2 xz yz x2-y2 xy, ↓ z2 xy     0.3611                    0.82      Co +2.62,+2.63
↑ z2 xz yz x2-y2 xy, ↓ xz x2-y2  0.3769                    0.81      Co +2.64,+2.62
↑ z2 xz yz x2-y2 xy, ↓ z2 xz     0.3770                    0.81      Co +2.64,+2.62
↑ z2 xz yz x2-y2 xy, ↓ yz xy     0.9309                    0.79      Co +2.62,+2.63

Our DFT code, U-ramping in r²SCAN+U, polymorph S166 (some columns)
ramp step   1: up U = 0.0000 eV  F+E_penalty+E_count = -112457.45628459 eV  (n_scf = 33, accepted)
ramp step   2: up U = 0.2500 eV  F+E_penalty+E_count = -112457.34320499 eV  (n_scf = 15, accepted)
ramp step   3: up U = 0.5000 eV  F+E_penalty+E_count = -112457.23264284 eV  (n_scf = 16, accepted)
ramp step   4: up U = 1.0000 eV  F+E_penalty+E_count = -112457.01895529 eV  (n_scf = 19, accepted)
ramp step   5: up U = 1.5000 eV  F+E_penalty+E_count = -112456.81499919 eV  (n_scf = 19, accepted)
ramp step   6: up U = 2.2500 eV  F+E_penalty+E_count = -112456.52682382 eV  (n_scf = 21, accepted)
ramp step   7: up U = 3.0000 eV  F+E_penalty+E_count = -112456.25923840 eV  (n_scf = 23, accepted)
ramp step   8: up U = 3.7500 eV  F+E_penalty+E_count = -112456.01133300 eV  (n_scf = 24, accepted)
ramp step   9: up U = 4.4600 eV  F+E_penalty+E_count = -112455.79385196 eV  (n_scf = 24, accepted)

The routes to the ground state at that U, polymorph S166. Each is named for its start, which the run is free to leave. The fillings tried have the nominal charge's count of electrons, or one within an electron of it. Where none of them beat the state that the search began with, an element's lowest filling is that state's
route                          E (eV)         gap (eV)  moments (μB)
lowest of all                  -112455.79385  0.809     Co +2.60,+2.59
each element's lowest filling  -112455.79383  0.808     Co +2.60,+2.59
Our code's search              -112455.79383  0.809     Co +2.60,+2.59
U-ramping                      -112455.79385  0.809     Co +2.60,+2.59

The state that goes on, after relaxation of the cell and atoms in r²SCAN+U+D4, polymorph S166
state      atoms  volume (Å³ an atom)  space group  E (eV)         gap (eV)  moments (μB)
filling 1  54     24.359               P1           -112460.50065  0.746     Co +2.63,+2.62

The primitive cell to which the supercells and wavevectors below refer, and its spins, polymorph S166
a =  11.7104  -0.0147   0.0027  (Å; length 11.710)
b =   4.7862  10.8377   0.0045  (Å; length 11.847)
c =   5.5812   2.4943  10.3607  (Å; length 12.030)
element  fractional position   moment (μB)
Co       0.0352 0.2090 0.8612  +2.63
Co       0.7829 0.6997 0.9714  +2.62

Collinear spin orders in r²SCAN+U, polymorph S166: the lowest 14 of 18, each against parallel spins in its own supercell (rows of the matrix on the primitive cell)
supercell    spins  above parallel (meV a primitive cell)  gap (eV)
101/011/002  uddu   -0.281                                 0.75
110/020/001  uddu   -0.277                                 0.75
100/020/001  uudd   -0.268                                 0.75
100/011/002  uudd   -0.268                                 0.75
200/010/001  uudd   -0.194                                 0.74
100/010/002  uddu   -0.193                                 0.74
101/010/002  uudd   -0.192                                 0.74
100/010/001  ud     -0.189                                 0.74
100/010/002  uuud   -0.098                                 0.74
100/011/002  uuud   -0.095                                 0.74
101/010/002  uuud   -0.095                                 0.74
100/010/002  uudd   -0.003                                 0.75
200/010/001  uddu   -0.001                                 0.75
101/010/002  uddu   0.001                                  0.75

The order that is called the lowest from here on, polymorph S166
uudd in 100/011/002
It lies 0.013 meV a primitive cell above uddu in 101/011/002, and is taken because a near-tie goes to the earlier supercell in a fixed list, and to parallel spins.

Heisenberg fit, E = −Σ J s·s′ over pairs of unit spins within 11.89 Å, polymorph S166: 18 orders, rms energy 0.167 meV, rms miss of an order that is left out 0.004 meV
pair   distance (Å)  pairs a cell  J (meV)  error (meV)
Co–Co  5.71–5.71     1             0.040    0.001
Co–Co  7.18–7.18     1             -0.136   0.001
Co–Co  8.77–8.77     1             0.002    0.001
Co–Co  11.21–11.21   1             -0.000   0.001
Co–Co  11.49–11.49   1             0.000    0.001
Co–Co  11.71–11.71   2             -0.001   0.000
Co–Co  11.85–11.85   3             -0.000   0.000

Our DFT code, HSE06, polymorph S166, the lowest order, run in supercell 100/011/002
Crystal: 108 atoms, lattice volume = 2630.768 Å³
Magnetization: 0.0000 μB (482.0000 up, 482.0000 down)
Absolute magnetization: 12.2267 μB (∫|ρ↑−ρ↓|, with the PAW one-centre terms)
E sigma→0 (E₀):  -224480.454025 eV

Our DFT code, HSE06, polymorph S166, a rival (ud in 100/010/001), run in supercell 100/011/002
Crystal: 108 atoms, lattice volume = 2630.768 Å³
Magnetization: 0.0000 μB (482.0000 up, 482.0000 down)
Absolute magnetization: 12.1927 μB (∫|ρ↑−ρ↓|, with the PAW one-centre terms)
E sigma→0 (E₀):  -224480.453905 eV

That rival above the lowest order, polymorph S166. It is the closest among the orders that fit one supercell with the lowest, kept their moments before the hybrid and differ from it in the fitted pairs' alignments. The hybrid's difference is rounded to a hundredth of a meV
functional  meV a primitive cell
r²SCAN+U    0.079
HSE06       0.060
other orders that lie below that rival in r²SCAN+U and weren't run in HSE06: 6, the nearest within 0.001 meV of the lowest

Classical Monte Carlo on the fitted couplings, without anisotropy, polymorph S166. The order parameter m is the root of the spins' share in their strongest wavevector, and the other columns are the largest cell's. χ is from the net moment's mean square with nothing subtracted, so in a cell with a net moment it grows with the cell
T (K)   m, 432 spins  m, 1280 spins  m, 4032 spins  C (k_B a spin)  χ (μB/T a spin)  net moment / saturation  wavevector
0.0185  0.648         0.802          0.732          1.18            0.98             0.002                    0.5 0.5 0.5
0.0246  0.796         0.810          0.620          0.89            1.06             0.002                    0.5 0.5 0.417
0.0326  0.558         0.654          0.723          1.06            0.92             0.002                    0.5 0.5 0.5
0.0432  0.544         0.549          0.570          1.07            0.989            0.002                    0.5 0.5 0.5
0.0574  0.526         0.440          0.486          0.89            1.09             0.003                    0.5 0.5 0.5
0.0762  0.448         0.353          0.328          1.05            0.959            0.003                    0.5 0.5 0.5
0.101   0.412         0.282          0.208          1.17            0.98             0.004                    0.5 0.5 0.417
0.134   0.325         0.227          0.154          1.14            1                0.004                    0.429 0.5 0.417

Peaks in that Monte Carlo, polymorph S166
spins  peak of m's variance (K)  maximum of smoothed C (K)  its height (k_B a spin)
432    0.02                      0.0942                     1.11
1280   0.01                      0.0375                     1.15
4032   0.06                      0.101                      1.17
peak of m's variance for 8 sets of couplings drawn from the fit's errors, each cooled through half as many temperatures, 432 spins (K): 0.09, 0.09, 0.11, 0.08, 0.06, 0.08, 0.08, 0.03
their standard deviation (K): 0.02
m at the lowest temperature (0.0139 K), from the smallest cell to the largest: 0.757, 0.713, 0.890
the largest cell's strongest wavevector at the 21 temperatures below the peak: 0.5 0.5 0.5 at 16; 0.5 0.5 0.417 at 5
its highest m there: 0.890

The lowest order after its own relaxation in r²SCAN+U+D4, polymorph S166. A supercell has its own k-mesh, so this energy doesn't compare with the primitive cell's
state         atoms  volume (Å³ an atom)  space group  E (eV)         gap (eV)  moments (μB)
lowest order  108    24.359               P1           -224920.98905  0.748     Co +2.63,+2.62,-2.63,-2.62



Our DFT code, the lowest of the runs with spin–orbit coupling, polymorph S166. Fully relativistic potentials give this energy a zero of its own.
r²SCAN+U gives a shell that isn't half full too little orbital moment, in an f shell by several times, so its orbital and total moments here are unreliable
Magnetization: |M| = 0.0000 μB,  M = (-0.0000, -0.0000, -0.0000) μB
E sigma→0 (E₀):  -224848.462483 eV
--- Hubbard shell moments (per corrected site; Tr N in electrons; μ in μ_B) ---
  shell 0 (Co): Tr N=7.2516  μ_S=(-0.3204, -0.9565, +2.5266)  μ_L=(-0.0086, -0.0340, +0.0915)  μ=(-0.3290, -0.9906, +2.6181)
  shell 1 (Co): Tr N=7.2567  μ_S=(-0.3197, -0.9540, +2.5198)  μ_L=(-0.0136, -0.0364, +0.0958)  μ=(-0.3332, -0.9905, +2.6156)
  shell 2 (Co): Tr N=7.2516  μ_S=(+0.3204, +0.9565, -2.5266)  μ_L=(+0.0086, +0.0340, -0.0915)  μ=(+0.3290, +0.9906, -2.6181)
  shell 3 (Co): Tr N=7.2567  μ_S=(+0.3197, +0.9540, -2.5198)  μ_L=(+0.0136, +0.0364, -0.0958)  μ=(+0.3332, +0.9905, -2.6156)

Classical Monte Carlo on the fitted couplings, with an anisotropy of 0.0000, 0.0344, 0.1615 meV a spin (the principal values over the cell's 4 spins), polymorph S166. The order parameter m is the root of the spins' share in their strongest wavevector, and the other columns are the largest cell's. χ is from the net moment's mean square with nothing subtracted, so in a cell with a net moment it grows with the cell
T (K)   m, 432 spins  m, 1280 spins  m, 4032 spins  C (k_B a spin)  χ (μB/T a spin)  net moment / saturation  wavevector
0.0939  0.497         0.615          0.339          0.98            0.634            0.003                    0.429 0.5 0
0.125   0.491         0.606          0.335          1.09            0.653            0.003                    0.429 0.5 0
0.165   0.481         0.594          0.328          1.08            0.564            0.003                    0.429 0.5 0
0.22    0.437         0.533          0.324          1.39            0.689            0.004                    0.5 0.5 0.25
0.291   0.422         0.322          0.273          1.60            0.685            0.005                    0.429 0.5 0.75
0.387   0.282         0.198          0.123          1.71            0.733            0.006                    0.429 0.5 0.5
0.513   0.219         0.140          0.087          1.35            0.778            0.007                    0.429 0.5 0.5
0.681   0.184         0.117          0.072          1.02            0.806            0.009                    0.214 0.5 0.833

Peaks in that Monte Carlo, polymorph S166
spins  peak of m's variance (K)  maximum of smoothed C (K)  its height (k_B a spin)
432    0.34                      0.336                      1.68
1280   0.26                      0.313                      1.96
4032   0.31                      0.336                      1.89
peak of m's variance for 8 sets of couplings drawn from the fit's errors, each cooled through half as many temperatures, 432 spins (K): 0.28, 0.26, 0.35, 0.3, 0.32, 0.34, 0.28, 0.34
their standard deviation (K): 0.03
m at the lowest temperature (0.0349 K), from the smallest cell to the largest: 0.509, 0.629, 0.347
the largest cell's strongest wavevector at the 31 temperatures below the peak: 0.429 0.5 0 at 27; 0.5 0.5 0.25 at 3; 0.429 0.5 0.75 at 1
its highest m there: 0.347, too low to establish an order with one wavevector

Our DFT code, high-frequency dielectric tensor by linear response in HSE06, polymorph S166, and the hybrid's share of exact exchange
  2.908    0.003   -0.026
  0.003    2.946    0.041
 -0.026    0.041    2.808
3 / trace = 3 / 8.661 = 0.346

On the structure relaxed in r2SCAN+EpsX+D4, polymorph S166 (108 atoms, P1, 24.486 Å³ an atom). The gaps are between the points of a coarse k-mesh, and so are upper limits
method and order                E (eV)         gap (eV)  net moment (μB)  moments (μB)
r2SCAN+EpsX+D4, lowest order    -224855.06597  4.642     0.0              Co +2.67,+2.66,-2.67,-2.66
r2SCAN+EpsX+D4, parallel spins  -224855.06585  4.641     12.0             Co +2.67,+2.66,+2.67,+2.66
HSE06+D4, lowest order          -224501.38855  2.618     0.0              Co +2.59,+2.57,-2.59,-2.57

The lowest order's own cell after that relaxation, and its moments over 0.3 μB, polymorph S166
a = -11.7303   0.0152   0.0075  (Å; length 11.730)
b =  -0.7878   8.3631 -10.2812  (Å; length 13.276)
c =   1.3548 -13.4883 -10.3780  (Å; length 17.073)
element  fractional position   moment (μB)
Co       0.9232 0.1651 0.9651  +2.67
Co       0.8811 0.3685 0.6676  +2.66
Co       0.4232 0.6651 0.4651  -2.67
Co       0.3811 0.8685 0.1676  -2.66

### Limits

An order is the lowest only among the collinear ones that were tried, and on the one state of the open shells that they started from. Any temperature is for classical spins with fitted couplings. For an open f shell that isn't half filled, those leave out the shell's large anisotropy, and the temperature is no prediction.

## Thermal expansion and heat capacity of polymorph S166

The phonons here are calculated in the learned interatomic potential that was used for the structure search.

A harmonic crystal doesn't expand. A real one does because its frequencies change with strain, so that straining it can lower the phonons' free energy at the cost of some elastic energy. Two routes are taken. The first expands to first order about the static structure, which gives every direction. The second finds the least of the free energy over several volumes, which also gives the bulk modulus against temperature, but it keeps the static shape of the cell at each volume. Neither includes the change of frequency that the phonons' own amplitudes bring.

### Polymorph S166

The structure (P1, 54 atoms) was taken from DFT and relaxed again in the learned potential, since phonons need a structure at rest in the forces that are used. Its volume went from 23.640 to 24.478 Å³ per atom, a change of 3.5%, and the furthest that an atom moved within the cell was 0.204 Å. The conventional cell is then a = 11.760, b = 11.917 and c = 11.999 Å, with α = 67.7°, β = 62.2° and γ = 66.2°.

The force constants come from moving each of the 54 atoms of the primitive cell by ±0.02 Å along three axes, in a supercell of 270 atoms whose shortest repeat is 18.3 Å. On a mesh of 6×6×6 wave vectors, which avoids Γ, the frequencies reach 23.50 THz and average 6.23 THz. As interpolated, the lowest is imaginary, at 0.11i THz, and the 0.03% of the modes that are imaginary or under 0.1 THz are left out of every sum.

The softest interpolated modes were calculated again in supercells that hold their wave vectors, which are given in the conventional cell's reciprocal axes.

| q | Atoms in the supercell | Lowest mode as interpolated (THz) | Calculated directly (THz) |
| --- | --- | --- | --- |
| (−1/15, 1/15, −4/15) | 810 | 0.16i | 0.29 |
| (1/8, 0, 1/4) | 432 | 0.14i | 0.24 |

The mesh's modes are spread as follows, per atom of the crystal. Each mode is divided among the elements by their shares of its kinetic energy.

| Frequency (THz) | All | B | Al | P | Cl | Co | Cu |
| --- | --- | --- | --- | --- | --- | --- | --- |
| 0.00 to 0.78 | 0.0955 | 0.0009 | 0.0019 | 0.0030 | 0.0510 | 0.0045 | 0.0343 |
| 0.78 to 1.57 | 0.4060 | 0.0025 | 0.0068 | 0.0079 | 0.2114 | 0.0115 | 0.1659 |
| 1.57 to 2.35 | 0.4222 | 0.0016 | 0.0101 | 0.0053 | 0.2625 | 0.0144 | 0.1283 |
| 2.35 to 3.13 | 0.2800 | 0.0014 | 0.0079 | 0.0025 | 0.2069 | 0.0260 | 0.0354 |
| 3.13 to 3.92 | 0.1480 | 0.0003 | 0.0054 | 0.0043 | 0.1098 | 0.0054 | 0.0226 |
| 3.92 to 4.70 | 0.1111 | 0.0011 | 0.0053 | 0.0001 | 0.0902 | 0.0009 | 0.0135 |
| 4.70 to 5.48 | 0.2159 | 0.0006 | 0.0122 | 0.0002 | 0.1767 | 0.0017 | 0.0245 |
| 5.48 to 6.27 | 0.1900 | 0.0005 | 0.0036 | 0.0035 | 0.1602 | 0.0008 | 0.0214 |
| 6.27 to 7.05 | 0.1127 | 0.0002 | 0.0025 | 0.0010 | 0.0968 | 0.0006 | 0.0116 |
| 7.05 to 7.83 | 0.1667 | 0.0008 | 0.0001 | 0.0097 | 0.1389 | 0.0022 | 0.0150 |
| 7.83 to 8.62 | 0.1481 | 0.0023 | 0.0001 | 0.0001 | 0.1305 | 0.0095 | 0.0057 |
| 8.62 to 9.40 | 0.1077 | 0.0013 | 0.0001 | 0.0036 | 0.0873 | 0.0117 | 0.0037 |
| 9.40 to 10.18 | 0.0405 | 0.0000 | 0.0001 | 0.0004 | 0.0259 | 0.0135 | 0.0006 |
| 10.18 to 10.97 | 0.0926 | 0.0000 | 0.0004 | 0.0000 | 0.0762 | 0.0082 | 0.0077 |
| 10.97 to 11.75 | 0.0185 | 0.0000 | 0.0000 | 0.0000 | 0.0094 | 0.0001 | 0.0090 |
| 11.75 to 12.53 | 0.0370 | 0.0003 | 0.0000 | 0.0000 | 0.0366 | 0.0000 | 0.0001 |
| 13.32 to 14.10 | 0.0218 | 0.0000 | 0.0139 | 0.0000 | 0.0078 | 0.0000 | 0.0000 |
| 14.10 to 14.88 | 0.0993 | 0.0001 | 0.0532 | 0.0002 | 0.0456 | 0.0000 | 0.0001 |
| 14.88 to 15.67 | 0.0456 | 0.0001 | 0.0298 | 0.0006 | 0.0151 | 0.0000 | 0.0001 |
| 15.67 to 16.45 | 0.0556 | 0.0003 | 0.0130 | 0.0218 | 0.0203 | 0.0000 | 0.0002 |
| 16.45 to 17.23 | 0.0185 | 0.0002 | 0.0002 | 0.0110 | 0.0069 | 0.0000 | 0.0001 |
| 18.80 to 19.58 | 0.0370 | 0.0313 | 0.0001 | 0.0011 | 0.0046 | 0.0000 | 0.0000 |
| 19.58 to 20.37 | 0.0370 | 0.0021 | 0.0000 | 0.0222 | 0.0127 | 0.0000 | 0.0000 |
| 20.37 to 21.15 | 0.0556 | 0.0313 | 0.0001 | 0.0125 | 0.0117 | 0.0000 | 0.0000 |
| 22.71 to 23.50 | 0.0370 | 0.0319 | 0.0000 | 0.0001 | 0.0050 | 0.0000 | 0.0000 |

#### Heat capacity and entropy

With x = hν/kT, a mode adds k·x²eˣ/(eˣ − 1)² to the heat capacity, k[x/(eˣ − 1) − ln(1 − e⁻ˣ)] to the entropy, and hν/2 + kT ln(1 − e⁻ˣ) to the free energy. These are averaged over the mesh, and given per atom. The mean square frequency is 67.76 THz², which corresponds to a Debye temperature of (h/k)·√(5⟨ν²⟩/3) = 510 K.

| T (K) | Free energy (meV) | Energy (meV) | Entropy (k) | Cv (k) | Cv (J/(g K)) |
| --- | --- | --- | --- | --- | --- |
| 0 | 38.63 | 38.63 | 0.0000 | 0.0000 | 0.0000 |
| 30 | 38.25 | 39.35 | 0.4223 | 0.6883 | 0.1450 |
| 40 | 37.79 | 40.04 | 0.6528 | 0.9172 | 0.1933 |
| 50 | 37.13 | 40.92 | 0.8786 | 1.1095 | 0.2338 |
| 75 | 34.66 | 43.74 | 1.4051 | 1.4941 | 0.3149 |
| 100 | 31.12 | 47.28 | 1.8763 | 1.7822 | 0.3756 |
| 125 | 26.61 | 51.37 | 2.2985 | 2.0004 | 0.4216 |
| 150 | 21.24 | 55.87 | 2.6787 | 2.1688 | 0.4571 |
| 200 | 8.24 | 65.76 | 3.3378 | 2.4068 | 0.5072 |
| 250 | −7.37 | 76.49 | 3.8927 | 2.5616 | 0.5398 |
| 300 | −25.20 | 87.77 | 4.3696 | 2.6661 | 0.5619 |
| 350 | −44.94 | 99.42 | 4.7863 | 2.7390 | 0.5772 |
| 400 | −66.37 | 111.34 | 5.1557 | 2.7913 | 0.5882 |
| 450 | −89.31 | 123.45 | 5.4868 | 2.8297 | 0.5963 |
| 500 | −113.61 | 135.71 | 5.7865 | 2.8588 | 0.6025 |
| 600 | −165.80 | 160.53 | 6.3115 | 2.8986 | 0.6109 |
| 700 | −222.17 | 185.63 | 6.7604 | 2.9238 | 0.6162 |
| 800 | −282.15 | 210.90 | 7.1520 | 2.9408 | 0.6197 |
| 900 | −345.30 | 236.29 | 7.4991 | 2.9526 | 0.6222 |
| 1000 | −411.29 | 261.78 | 7.8106 | 2.9612 | 0.6240 |

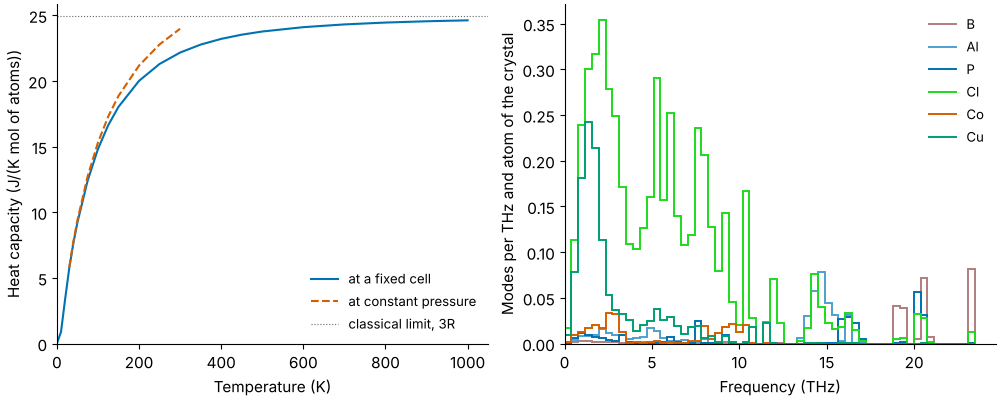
The lattice's heat capacity in S166 (left), and the density of the phonons from which it comes, divided among the elements by their shares of each mode's kinetic energy (right). The curve at constant pressure ends before the strain from warming passes 1.7% in the mean or 3% in one direction.

#### Stiffness

The cell was strained by ±0.6% in each of the six Voigt directions, with shears as engineering strains, and its atoms were relaxed each time. x, y and z are the Cartesian axes in which the conventional cell's unit vectors are a = (1.000, 0.000, 0.000), b = (0.404, 0.915, −0.001), c = (0.467, 0.209, 0.859). Stresses are in GPa, and positive in tension.

| Strain | xx | yy | zz | yz | xz | xy | Energy (meV/atom) | Largest shift (Å) |
| --- | --- | --- | --- | --- | --- | --- | --- | --- |
| +xx | 0.107 | 0.061 | 0.044 | 0.004 | −0.009 | 0.003 | 0.052 | 0.023 |
| −xx | −0.109 | −0.063 | −0.044 | −0.002 | 0.010 | −0.002 | 0.048 | 0.029 |
| +yy | 0.061 | 0.108 | 0.034 | 0.009 | −0.011 | 0.002 | 0.050 | 0.023 |
| −yy | −0.063 | −0.111 | −0.034 | −0.007 | 0.012 | −0.001 | 0.049 | 0.033 |
| +zz | 0.044 | 0.034 | 0.095 | 0.005 | −0.002 | −0.002 | 0.046 | 0.023 |
| −zz | −0.046 | −0.036 | −0.101 | −0.004 | 0.002 | 0.003 | 0.044 | 0.028 |
| +yz | 0.004 | 0.009 | 0.005 | 0.023 | −0.002 | −0.011 | 0.012 | 0.019 |
| −yz | −0.002 | −0.008 | −0.003 | −0.020 | 0.003 | 0.012 | 0.010 | 0.033 |
| +xz | −0.010 | −0.012 | −0.002 | −0.002 | 0.030 | 0.004 | 0.016 | 0.014 |
| −xz | 0.009 | 0.011 | 0.001 | 0.002 | −0.030 | −0.004 | 0.016 | 0.014 |
| +xy | 0.002 | 0.001 | −0.002 | −0.011 | 0.004 | 0.049 | 0.024 | 0.019 |
| −xy | −0.001 | 0.000 | 0.004 | 0.013 | −0.003 | −0.048 | 0.023 | 0.022 |

Each column of the stiffness is the difference between two such stresses over 0.012. So C₁₁ = (0.107 − (−0.109))/0.012 = 18.0 GPa. Making the matrix symmetric and giving it the relaxed structure's symmetry changes no entry by more than 0.1 GPa.

| C (GPa) | xx | yy | zz | yz | xz | xy |
| --- | --- | --- | --- | --- | --- | --- |
| xx | 18.0 | 10.3 | 7.5 | 0.5 | −1.6 | 0.3 |
| yy | 10.3 | 18.2 | 5.8 | 1.4 | −1.9 | 0.2 |
| zz | 7.5 | 5.8 | 16.3 | 0.7 | −0.3 | −0.5 |
| yz | 0.5 | 1.4 | 0.7 | 3.5 | −0.4 | −1.9 |
| xz | −1.6 | −1.9 | −0.3 | −0.4 | 5.0 | 0.6 |
| xy | 0.3 | 0.2 | −0.5 | −1.9 | 0.6 | 8.0 |

Its least eigenvalue is 2.7 GPa, so it resists every strain. Its inverse is the compliance S, and one over the sum of S's upper left nine entries is the static bulk modulus under even pressure, 10.4 GPa.

#### Grüneisen parameters

The force constants were calculated again in each of the twelve strained cells. A mode with eigenvector e and angular frequency ω then has γᵢ = −⟨e|∂D/∂εᵢ|e⟩/(2ω²) = −∂ln ω/∂εᵢ, where D is the dynamical matrix, and its volume parameter is the mean of γ along x, y and z. The optical modes at Γ are these. Modes within 0.005 THz share their mean. No separate long-range electric term is added to the phonons, so the splitting of longitudinal from transverse optical modes is missing at Γ and rough near it.

| Mode | THz | Mostly | γ xx | γ yy | γ zz | γ volume |
| --- | --- | --- | --- | --- | --- | --- |
| 4 | 0.59 | Cl 53% | 16.36 | 17.25 | 14.75 | 16.12 |
| 5 | 0.71 | Cu 52% | 23.72 | 29.69 | 19.90 | 24.44 |
| 6 | 0.87 | Cl 51% | 1.86 | 1.31 | 2.83 | 2.00 |
| 7 | 0.89 | Cl 46% | 1.82 | 1.82 | 1.70 | 1.78 |
| 8 | 0.92 | Cl 51% | 2.37 | 1.57 | 2.05 | 2.00 |
| 9 | 0.97 | Cl 51% | 0.12 | 0.51 | 1.89 | 0.84 |
| 10 | 1.03 | Cl 61% | 1.79 | 1.36 | 2.42 | 1.86 |
| 11 | 1.07 | Cl 51% | 1.59 | 2.18 | 2.38 | 2.05 |
| 12 | 1.10 | Cl 49% | 2.02 | 2.15 | 1.79 | 1.99 |
| 13 | 1.14 | Cl 47% | 1.40 | 1.83 | 1.68 | 1.64 |
| 14 | 1.16 | Cl 53% | 1.13 | 1.49 | 1.87 | 1.50 |
| 15 | 1.20 | Cu 47% | 2.50 | 1.99 | 1.82 | 2.10 |
| 16 | 1.21 | Cl 53% | 1.81 | 1.42 | 1.50 | 1.57 |
| 17 | 1.23 | Cu 51% | 1.30 | 0.93 | 1.20 | 1.14 |
| 18 | 1.29 | Cl 60% | 3.23 | 2.18 | 2.30 | 2.57 |
| 19 | 1.33 | Cu 47% | 2.07 | 1.92 | 1.75 | 1.91 |
| 20 | 1.35 | Cl 56% | 2.32 | 1.86 | 2.40 | 2.19 |
| 21 | 1.36 | Cl 64% | 3.46 | 4.26 | 4.18 | 3.97 |
| 22 | 1.43 | Cl 48% | 2.10 | 2.51 | 1.64 | 2.08 |
| 23 | 1.45 | Cl 48% | 2.22 | 0.97 | 1.51 | 1.57 |
| 24 | 1.46 | Cl 61% | 1.77 | 2.12 | 1.60 | 1.83 |
| 25 | 1.51 | Cu 59% | 1.08 | 1.03 | 1.03 | 1.05 |
| 26 | 1.52 | Cl 54% | 0.38 | 2.00 | 1.67 | 1.35 |
| 27 | 1.56 | Cl 55% | 1.65 | 1.51 | 1.13 | 1.43 |
| 28 | 1.59 | Cl 58% | 1.92 | 2.15 | 2.53 | 2.20 |
| 29 | 1.61 | Cu 58% | 1.69 | 1.96 | 0.89 | 1.51 |
| 30 | 1.63 | Cl 56% | 1.11 | 1.74 | 1.13 | 1.33 |
| 31 | 1.67 | Cl 64% | 2.12 | 3.37 | 1.24 | 2.24 |
| 32 | 1.69 | Cl 54% | 1.98 | 1.74 | 1.71 | 1.81 |
| 33 | 1.71 | Cl 60% | 1.88 | 2.51 | 0.71 | 1.70 |
| 34 | 1.72 | Cl 53% | 1.25 | 1.52 | 1.05 | 1.27 |
| 35 | 1.80 | Cl 48% | 1.80 | 1.97 | 1.14 | 1.64 |
| 36 | 1.82 | Cl 65% | 1.31 | 1.83 | 1.52 | 1.55 |
| 37 | 1.84 | Cl 50% | 1.85 | 1.74 | 1.28 | 1.63 |
| 38 | 1.89 | Cl 53% | 1.80 | 2.02 | 1.21 | 1.68 |
| 39 | 1.91 | Cl 59% | 0.75 | 1.70 | 1.51 | 1.32 |
| 40 | 1.96 | Cl 74% | 2.39 | 2.14 | 2.48 | 2.34 |
| 41 | 1.98 | Cl 72% | 1.80 | 1.51 | 1.32 | 1.54 |
| 42 | 2.02 | Cl 66% | 1.50 | 2.03 | 2.07 | 1.87 |
| 43 | 2.06 | Cl 75% | 2.56 | 2.23 | 1.85 | 2.21 |
| 44 | 2.07 | Cl 68% | 2.04 | 1.71 | 1.45 | 1.73 |
| 45 | 2.14 | Cl 66% | 2.30 | 1.83 | 1.41 | 1.85 |
| 46 | 2.16 | Cl 77% | 2.38 | 2.04 | 1.71 | 2.05 |
| 47 | 2.22 | Cl 72% | 2.06 | 2.56 | 0.74 | 1.78 |
| 48 | 2.23 | Cl 67% | 1.32 | 2.64 | 1.53 | 1.83 |
| 49 | 2.33 | Cl 73% | 1.22 | 1.74 | 2.08 | 1.68 |
| 50 | 2.36 | Cl 73% | 2.06 | 1.96 | 1.21 | 1.75 |
| 51 | 2.38 | Cl 75% | 1.55 | 1.70 | 1.03 | 1.43 |
| 52 | 2.45 | Cl 78% | 1.98 | 1.80 | 1.77 | 1.85 |
| 53 | 2.46 | Cl 70% | 1.47 | 1.52 | 1.33 | 1.44 |
| 54 | 2.49 | Cl 76% | 1.95 | 2.01 | 1.08 | 1.68 |
| 55 | 2.55 | Cl 83% | 1.72 | 2.01 | 2.55 | 2.09 |
| 56 | 2.63 | Cl 52% | 0.38 | 0.54 | 0.83 | 0.58 |
| 57 | 2.66 | Cl 73% | 1.29 | 1.48 | 0.99 | 1.26 |
| 58 | 2.68 | Cl 76% | 1.41 | 1.96 | 1.03 | 1.47 |
| 59 | 2.79 | Cl 74% | 1.30 | 1.29 | 0.82 | 1.13 |
| 60 | 2.83 | Cl 69% | 1.01 | 1.04 | 0.76 | 0.94 |
| 61 | 2.86 | Cl 74% | 1.34 | 1.24 | 1.16 | 1.25 |
| 62 | 2.98 | Cl 83% | 1.37 | 1.45 | 1.02 | 1.28 |
| 63 | 3.01 | Cl 77% | 0.91 | 0.99 | 0.68 | 0.86 |
| 64 | 3.04 | Cl 77% | 0.96 | 1.27 | 0.78 | 1.00 |
| 65 | 3.09 | Cl 78% | 1.23 | 1.77 | 0.90 | 1.30 |
| 66 | 3.16 | Cl 68% | 0.81 | 1.02 | 0.80 | 0.88 |
| 67 | 3.27 | Cl 68% | 0.70 | 0.75 | 0.52 | 0.66 |
| 68 | 3.33 | Cl 70% | 0.65 | 0.86 | 0.43 | 0.64 |
| 69 | 3.41 | Cl 78% | 0.85 | 1.29 | 0.64 | 0.93 |
| 70 | 3.46 | Cl 76% | 0.70 | 0.87 | 0.75 | 0.77 |
| 71 | 3.63 | Cl 86% | 0.62 | 0.91 | 0.75 | 0.76 |
| 72 | 3.77 | Cl 83% | 1.02 | 1.12 | 0.57 | 0.90 |
| 73 | 3.82 | Cl 60% | 0.72 | 1.06 | 0.57 | 0.78 |
| 74 | 4.13 | Cl 85% | 1.76 | 2.17 | 1.94 | 1.96 |
| 75 | 4.16 | Cl 81% | 1.29 | 1.26 | 0.69 | 1.08 |
| 76 | 4.28 | Cl 79% | 1.59 | 1.36 | 0.47 | 1.14 |
| 77 | 4.41 | Cl 88% | 0.66 | 0.95 | 0.85 | 0.82 |
| 78 | 4.48 | Cl 76% | 0.81 | 0.81 | 0.73 | 0.78 |
| 79 | 4.55 | Cl 79% | 1.51 | 1.94 | 0.74 | 1.40 |
| 80 | 4.83 | Cl 76% | 0.68 | 0.82 | 0.42 | 0.64 |
| 81 | 4.86 | Cl 79% | 0.33 | 0.50 | 0.44 | 0.42 |
| 82 | 4.96 | Cl 80% | 0.44 | −0.04 | 0.49 | 0.30 |
| 83 | 5.05 | Cl 78% | 1.33 | 0.73 | 1.25 | 1.10 |
| 84 | 5.08 | Cl 80% | 0.32 | 0.14 | 0.37 | 0.28 |
| 85 | 5.11 | Cl 79% | 0.34 | 0.00 | 0.30 | 0.21 |
| 86 | 5.24 | Cl 71% | 0.44 | 0.83 | 0.39 | 0.56 |
| 87 | 5.29 | Cl 86% | 0.51 | 0.35 | 0.40 | 0.42 |
| 88 | 5.31 | Cl 84% | 1.24 | 1.11 | 0.69 | 1.01 |
| 89 | 5.33 | Cl 92% | 0.53 | 0.32 | 0.35 | 0.40 |
| 90 | 5.40 | Cl 94% | 0.42 | 0.36 | 0.46 | 0.42 |
| 91 | 5.50 | Cl 84% | 0.82 | 1.21 | 0.71 | 0.91 |
| 92 | 5.59 | Cl 70% | 1.08 | 1.17 | 0.49 | 0.91 |
| 93 | 5.79 | Cl 84% | 0.35 | 0.26 | 0.58 | 0.40 |
| 94 | 5.83 | Cl 87% | 0.81 | 0.63 | 0.31 | 0.58 |
| 95 | 5.86 | Cl 86% | 0.53 | 0.47 | 0.23 | 0.41 |
| 96 | 5.88 | Cl 87% | 0.41 | 0.50 | 0.45 | 0.45 |
| 97 | 5.96 | Cl 87% | 0.61 | 0.56 | 0.24 | 0.47 |
| 98 | 6.02 | Cl 86% | 0.60 | 0.64 | 0.40 | 0.55 |
| 99 | 6.15 | Cl 85% | 0.78 | 0.66 | 0.52 | 0.65 |
| 100 | 6.22 | Cl 83% | 0.76 | 0.53 | 0.38 | 0.56 |
| 101 | 6.26 | Cl 85% | 0.57 | 0.57 | 0.47 | 0.54 |
| 102 | 6.29 | Cl 89% | 0.86 | 0.68 | 0.46 | 0.67 |
| 103 | 6.51 | Cl 81% | 0.66 | 0.59 | 0.40 | 0.55 |
| 104 | 6.56 | Cl 83% | 0.91 | 1.23 | 0.44 | 0.86 |
| 105 | 6.65 | Cl 88% | 0.58 | 0.65 | 0.26 | 0.49 |
| 106 | 6.87 | Cl 88% | 1.04 | 0.81 | 0.48 | 0.78 |
| 107 | 6.95 | Cl 88% | 0.86 | 0.71 | 0.49 | 0.69 |
| 108 | 7.09 | Cl 92% | 0.45 | 0.34 | 0.30 | 0.36 |
| 109 | 7.12 | Cl 83% | 0.94 | 0.69 | 0.69 | 0.77 |
| 110 | 7.29 | Cl 77% | 0.67 | 0.76 | 0.12 | 0.52 |
| 111 | 7.44 | Cl 91% | 0.22 | 0.12 | 0.09 | 0.14 |
| 112 | 7.56 | Cl 83% | 0.08 | 0.06 | 0.03 | 0.06 |
| 113 | 7.59 | Cl 83% | 0.03 | 0.13 | 0.14 | 0.10 |
| 114 | 7.66 | Cl 81% | 0.21 | 0.20 | 0.16 | 0.19 |
| 115 | 7.72 | Cl 78% | 0.58 | 0.75 | 0.26 | 0.53 |
| 116 | 7.81 | Cl 81% | 0.32 | 0.04 | 0.23 | 0.20 |
| 117 | 8.02 | Cl 81% | 0.40 | 0.30 | 0.30 | 0.33 |
| 118 | 8.05 | Cl 88% | 0.21 | 0.22 | 0.18 | 0.20 |
| 119 | 8.09 | Cl 87% | 0.32 | 0.41 | 0.32 | 0.35 |
| 120 | 8.14 | Cl 88% | 0.31 | 0.02 | 0.31 | 0.21 |
| 121 | 8.18 | Cl 91% | 0.31 | 0.33 | 0.40 | 0.34 |
| 122 | 8.35 | Cl 84% | 0.53 | 0.40 | 0.45 | 0.46 |
| 123 | 8.50 | Cl 93% | 0.30 | 0.25 | 0.13 | 0.23 |
| 124 | 8.52 | Cl 92% | 0.18 | 0.04 | 0.16 | 0.13 |
| 125 | 8.66 | Cl 75% | 0.22 | 0.30 | 0.18 | 0.23 |
| 126 | 8.79 | Cl 95% | 0.22 | 0.10 | 0.21 | 0.18 |
| 127 | 9.06 | Cl 62% | 0.37 | 0.01 | 0.36 | 0.25 |
| 128 | 9.13 | Cl 87% | 0.24 | 0.28 | 0.09 | 0.21 |
| 129 | 9.15 | Cl 94% | 0.11 | 0.07 | 0.05 | 0.08 |
| 130 | 9.39 | Cl 73% | 0.31 | 0.23 | 0.18 | 0.24 |
| 131 | 9.63 | Cl 66% | 0.17 | 0.19 | 0.13 | 0.16 |
| 132 | 9.79 | Cl 61% | 0.15 | 0.22 | 0.10 | 0.15 |
| 133 | 10.31 | Cl 92% | 0.11 | 0.08 | 0.08 | 0.09 |
| 134 | 10.35 | Cl 99% | 0.14 | 0.17 | 0.09 | 0.13 |
| 135 | 10.37 | Cl 98% | 0.12 | 0.12 | 0.07 | 0.10 |
| 136 | 10.41 | Cl 63% | 0.20 | 0.10 | 0.10 | 0.13 |
| 137 | 10.62 | Cl 60% | 0.17 | −0.37 | −0.43 | −0.21 |
| 138 | 11.53 | Cl 51% | 0.11 | 0.34 | −0.06 | 0.13 |
| 139 | 12.12 | Cl 99% | 0.04 | 0.06 | 0.09 | 0.06 |
| 140 | 12.14 | Cl 99% | 0.03 | 0.06 | 0.15 | 0.08 |
| 141 | 13.69 | Al 65% | −0.06 | −0.17 | −0.20 | −0.14 |
| 142 | 14.10 | Al 57% | −0.02 | 0.11 | 0.04 | 0.04 |
| 143 | 14.12 | Cl 91% | 0.01 | 0.07 | −0.03 | 0.02 |
| 144 | 14.29 | Al 65% | −0.09 | 0.10 | 0.11 | 0.04 |
| 145 | 14.57 | Al 65% | 0.17 | 0.20 | 0.07 | 0.15 |
| 146 | 14.78 | Al 65% | 0.04 | 0.10 | 0.15 | 0.10 |
| 147 | 14.85 | Al 66% | 0.18 | 0.05 | 0.07 | 0.10 |
| 148 | 15.23 | Al 65% | 0.32 | 0.30 | 0.04 | 0.22 |
| 149 | 15.35 | Al 65% | 0.27 | 0.08 | 0.08 | 0.14 |
| 150 | 15.96 | P 57% | 0.13 | 0.04 | 0.07 | 0.08 |
| 151 | 16.22 | Al 60% | 0.09 | 0.21 | 0.12 | 0.14 |
| 152 | 16.38 | P 55% | 0.12 | 0.00 | 0.20 | 0.11 |
| 153 | 16.78 | P 60% | −0.06 | 0.11 | 0.06 | 0.03 |
| 154 | 18.89 | B 87% | −0.03 | 0.16 | 0.16 | 0.10 |
| 155 | 19.38 | B 81% | 0.03 | 0.27 | 0.25 | 0.18 |
| 156 | 19.99 | P 61% | −0.04 | 0.10 | 0.00 | 0.02 |
| 157 | 20.16 | P 59% | 0.05 | −0.04 | 0.05 | 0.02 |
| 158 | 20.47 | P 55% | 0.06 | 0.03 | −0.03 | 0.02 |
| 159 | 20.55 | B 81% | 0.04 | −0.05 | 0.03 | 0.01 |
| 160 | 20.67 | B 78% | 0.03 | −0.08 | 0.02 | −0.01 |
| 161 | 23.27 | B 87% | −0.12 | −0.25 | −0.19 | −0.19 |
| 162 | 23.40 | B 86% | 0.02 | 0.02 | −0.03 | 0.01 |

Over the whole mesh, with the branches numbered by frequency at each wave vector:

| Branch | Range (THz) | Mean γ | Its standard deviation | Heat capacity at 300 K (k) | Mostly |
| --- | --- | --- | --- | --- | --- |
| 1 | 0.11i to 0.56 | 13.74 | 13.47 | 0.953 | Cl 55% |
| 2 | 0.14 to 0.65 | 9.71 | 5.58 | 0.999 | Cl 53% |
| 3 | 0.25 to 0.69 | 10.20 | 6.62 | 0.999 | Cl 54% |
| 4 | 0.55 to 0.76 | 8.54 | 6.06 | 0.999 | Cl 53% |
| 5 | 0.65 to 0.81 | 7.60 | 5.78 | 0.999 | Cl 52% |
| 6 | 0.74 to 0.87 | 4.49 | 2.22 | 0.999 | Cl 55% |
| 7 | 0.79 to 0.92 | 3.24 | 1.26 | 0.998 | Cl 53% |
| 8 | 0.85 to 0.97 | 2.78 | 0.95 | 0.998 | Cl 54% |
| 9 | 0.89 to 1.00 | 2.49 | 0.86 | 0.998 | Cl 54% |
| 10 | 0.94 to 1.03 | 2.23 | 0.62 | 0.998 | Cl 52% |
| 11 | 0.96 to 1.07 | 2.02 | 0.58 | 0.998 | Cl 51% |
| 12 | 1.02 to 1.10 | 2.13 | 0.68 | 0.998 | Cl 51% |
| 13 | 1.05 to 1.13 | 2.21 | 0.53 | 0.997 | Cl 52% |
| 14 | 1.09 to 1.16 | 2.08 | 0.53 | 0.997 | Cl 52% |
| 15 | 1.13 to 1.20 | 1.99 | 0.48 | 0.997 | Cl 50% |
| 16 | 1.16 to 1.23 | 1.87 | 0.41 | 0.997 | Cl 51% |
| 17 | 1.19 to 1.28 | 1.84 | 0.49 | 0.997 | Cl 51% |
| 18 | 1.24 to 1.31 | 1.82 | 0.36 | 0.997 | Cl 53% |
| 19 | 1.27 to 1.34 | 1.95 | 0.43 | 0.996 | Cl 52% |
| 20 | 1.30 to 1.37 | 1.93 | 0.44 | 0.996 | Cl 53% |
| 21 | 1.32 to 1.41 | 1.78 | 0.40 | 0.996 | Cl 51% |
| 22 | 1.36 to 1.43 | 1.71 | 0.44 | 0.996 | Cl 51% |
| 23 | 1.39 to 1.48 | 1.74 | 0.33 | 0.996 | Cl 51% |
| 24 | 1.42 to 1.49 | 1.82 | 0.39 | 0.995 | Cl 52% |
| 25 | 1.46 to 1.53 | 1.76 | 0.42 | 0.995 | Cl 54% |
| 26 | 1.48 to 1.56 | 1.66 | 0.33 | 0.995 | Cl 52% |
| 27 | 1.51 to 1.58 | 1.77 | 0.27 | 0.995 | Cl 52% |
| 28 | 1.55 to 1.61 | 1.62 | 0.31 | 0.995 | Cl 51% |
| 29 | 1.57 to 1.63 | 1.54 | 0.28 | 0.995 | Cl 50% |
| 30 | 1.61 to 1.66 | 1.62 | 0.25 | 0.994 | Cl 51% |
| 31 | 1.64 to 1.69 | 1.72 | 0.26 | 0.994 | Cl 51% |
| 32 | 1.66 to 1.73 | 1.74 | 0.31 | 0.994 | Cl 55% |
| 33 | 1.70 to 1.74 | 1.70 | 0.36 | 0.994 | Cl 55% |
| 34 | 1.73 to 1.78 | 1.83 | 0.24 | 0.994 | Cl 57% |
| 35 | 1.76 to 1.83 | 1.81 | 0.27 | 0.993 | Cl 57% |
| 36 | 1.79 to 1.86 | 1.85 | 0.26 | 0.993 | Cl 58% |
| 37 | 1.83 to 1.91 | 1.82 | 0.23 | 0.993 | Cl 58% |
| 38 | 1.86 to 1.93 | 1.74 | 0.27 | 0.992 | Cl 60% |
| 39 | 1.91 to 1.97 | 1.71 | 0.27 | 0.992 | Cl 63% |
| 40 | 1.94 to 2.00 | 1.70 | 0.23 | 0.992 | Cl 63% |
| 41 | 1.98 to 2.05 | 1.70 | 0.23 | 0.991 | Cl 68% |
| 42 | 2.01 to 2.07 | 1.82 | 0.23 | 0.991 | Cl 67% |
| 43 | 2.04 to 2.11 | 1.79 | 0.21 | 0.991 | Cl 67% |
| 44 | 2.07 to 2.15 | 1.93 | 0.26 | 0.991 | Cl 70% |
| 45 | 2.10 to 2.18 | 1.88 | 0.23 | 0.990 | Cl 70% |
| 46 | 2.15 to 2.21 | 1.82 | 0.25 | 0.990 | Cl 72% |
| 47 | 2.18 to 2.24 | 1.77 | 0.18 | 0.990 | Cl 71% |
| 48 | 2.21 to 2.28 | 1.68 | 0.16 | 0.989 | Cl 72% |
| 49 | 2.23 to 2.33 | 1.69 | 0.13 | 0.989 | Cl 74% |
| 50 | 2.28 to 2.36 | 1.63 | 0.15 | 0.989 | Cl 72% |
| 51 | 2.34 to 2.40 | 1.67 | 0.17 | 0.988 | Cl 72% |
| 52 | 2.40 to 2.46 | 1.61 | 0.15 | 0.988 | Cl 74% |
| 53 | 2.43 to 2.50 | 1.68 | 0.15 | 0.987 | Cl 77% |
| 54 | 2.48 to 2.55 | 1.92 | 0.22 | 0.987 | Cl 79% |
| 55 | 2.51 to 2.61 | 1.55 | 0.31 | 0.986 | Cl 75% |
| 56 | 2.59 to 2.64 | 1.06 | 0.31 | 0.986 | Cl 65% |
| 57 | 2.63 to 2.67 | 1.16 | 0.28 | 0.985 | Cl 68% |
| 58 | 2.67 to 2.75 | 1.29 | 0.13 | 0.985 | Cl 73% |
| 59 | 2.74 to 2.82 | 1.25 | 0.13 | 0.984 | Cl 75% |
| 60 | 2.81 to 2.88 | 1.03 | 0.21 | 0.983 | Cl 71% |
| 61 | 2.86 to 2.93 | 1.18 | 0.25 | 0.982 | Cl 73% |
| 62 | 2.95 to 3.01 | 1.11 | 0.12 | 0.981 | Cl 79% |
| 63 | 2.99 to 3.05 | 0.98 | 0.11 | 0.981 | Cl 77% |
| 64 | 3.01 to 3.07 | 1.00 | 0.17 | 0.980 | Cl 76% |
| 65 | 3.06 to 3.14 | 1.02 | 0.19 | 0.980 | Cl 74% |
| 66 | 3.12 to 3.20 | 1.01 | 0.06 | 0.979 | Cl 70% |
| 67 | 3.24 to 3.28 | 0.83 | 0.11 | 0.978 | Cl 72% |
| 68 | 3.31 to 3.35 | 0.63 | 0.08 | 0.977 | Cl 70% |
| 69 | 3.38 to 3.44 | 0.81 | 0.07 | 0.976 | Cl 75% |
| 70 | 3.44 to 3.48 | 0.78 | 0.06 | 0.975 | Cl 75% |
| 71 | 3.62 to 3.67 | 0.82 | 0.07 | 0.972 | Cl 86% |
| 72 | 3.76 to 3.78 | 0.88 | 0.05 | 0.970 | Cl 86% |
| 73 | 3.80 to 3.85 | 0.76 | 0.02 | 0.969 | Cl 59% |
| 74 | 4.10 to 4.13 | 1.95 | 0.04 | 0.965 | Cl 84% |
| 75 | 4.14 to 4.17 | 0.95 | 0.06 | 0.964 | Cl 81% |
| 76 | 4.24 to 4.33 | 1.20 | 0.03 | 0.962 | Cl 79% |
| 77 | 4.39 to 4.42 | 0.82 | 0.03 | 0.960 | Cl 87% |
| 78 | 4.45 to 4.50 | 0.92 | 0.09 | 0.958 | Cl 77% |
| 79 | 4.53 to 4.58 | 1.30 | 0.06 | 0.957 | Cl 79% |
| 80 | 4.79 to 4.85 | 0.55 | 0.04 | 0.952 | Cl 77% |
| 81 | 4.84 to 4.90 | 0.50 | 0.04 | 0.951 | Cl 79% |
| 82 | 4.95 to 5.00 | 0.31 | 0.05 | 0.949 | Cl 79% |
| 83 | 5.02 to 5.07 | 0.96 | 0.10 | 0.947 | Cl 76% |
| 84 | 5.07 to 5.13 | 0.33 | 0.12 | 0.946 | Cl 80% |
| 85 | 5.10 to 5.16 | 0.30 | 0.12 | 0.946 | Cl 81% |
| 86 | 5.20 to 5.26 | 0.60 | 0.07 | 0.944 | Cl 75% |
| 87 | 5.27 to 5.31 | 0.49 | 0.09 | 0.942 | Cl 84% |
| 88 | 5.31 to 5.34 | 0.48 | 0.12 | 0.942 | Cl 91% |
| 89 | 5.33 to 5.38 | 0.67 | 0.11 | 0.941 | Cl 88% |
| 90 | 5.38 to 5.41 | 0.60 | 0.12 | 0.940 | Cl 90% |
| 91 | 5.43 to 5.51 | 0.90 | 0.03 | 0.938 | Cl 82% |
| 92 | 5.56 to 5.62 | 0.90 | 0.02 | 0.936 | Cl 72% |
| 93 | 5.77 to 5.79 | 0.40 | 0.04 | 0.932 | Cl 85% |
| 94 | 5.82 to 5.85 | 0.56 | 0.07 | 0.930 | Cl 86% |
| 95 | 5.85 to 5.89 | 0.48 | 0.06 | 0.930 | Cl 86% |
| 96 | 5.88 to 5.95 | 0.48 | 0.05 | 0.929 | Cl 87% |
| 97 | 5.94 to 5.97 | 0.46 | 0.04 | 0.928 | Cl 87% |
| 98 | 5.98 to 6.04 | 0.58 | 0.03 | 0.926 | Cl 86% |
| 99 | 6.14 to 6.20 | 0.64 | 0.06 | 0.923 | Cl 84% |
| 100 | 6.20 to 6.22 | 0.52 | 0.06 | 0.922 | Cl 83% |
| 101 | 6.24 to 6.27 | 0.57 | 0.09 | 0.921 | Cl 87% |
| 102 | 6.28 to 6.32 | 0.64 | 0.03 | 0.920 | Cl 88% |
| 103 | 6.50 to 6.53 | 0.59 | 0.01 | 0.914 | Cl 80% |
| 104 | 6.56 to 6.66 | 0.65 | 0.13 | 0.912 | Cl 85% |
| 105 | 6.64 to 6.72 | 0.67 | 0.15 | 0.910 | Cl 87% |
| 106 | 6.79 to 6.88 | 0.77 | 0.02 | 0.906 | Cl 87% |
| 107 | 6.94 to 6.95 | 0.68 | 0.01 | 0.903 | Cl 88% |
| 108 | 7.07 to 7.09 | 0.41 | 0.04 | 0.900 | Cl 91% |
| 109 | 7.11 to 7.14 | 0.70 | 0.03 | 0.898 | Cl 84% |
| 110 | 7.27 to 7.29 | 0.52 | 0.01 | 0.894 | Cl 77% |
| 111 | 7.44 to 7.46 | 0.15 | 0.00 | 0.889 | Cl 91% |
| 112 | 7.55 to 7.57 | 0.05 | 0.00 | 0.887 | Cl 83% |
| 113 | 7.58 to 7.60 | 0.09 | 0.00 | 0.886 | Cl 83% |
| 114 | 7.65 to 7.68 | 0.19 | 0.01 | 0.884 | Cl 81% |
| 115 | 7.70 to 7.72 | 0.52 | 0.01 | 0.882 | Cl 79% |
| 116 | 7.82 to 7.82 | 0.20 | 0.00 | 0.879 | Cl 81% |
| 117 | 8.02 to 8.03 | 0.33 | 0.03 | 0.873 | Cl 83% |
| 118 | 8.04 to 8.06 | 0.21 | 0.03 | 0.873 | Cl 86% |
| 119 | 8.08 to 8.10 | 0.34 | 0.01 | 0.871 | Cl 88% |
| 120 | 8.14 to 8.17 | 0.26 | 0.03 | 0.869 | Cl 90% |
| 121 | 8.17 to 8.20 | 0.31 | 0.03 | 0.869 | Cl 89% |
| 122 | 8.35 to 8.36 | 0.47 | 0.01 | 0.863 | Cl 84% |
| 123 | 8.49 to 8.51 | 0.20 | 0.02 | 0.859 | Cl 93% |
| 124 | 8.51 to 8.55 | 0.15 | 0.01 | 0.858 | Cl 93% |
| 125 | 8.66 to 8.69 | 0.23 | 0.00 | 0.854 | Cl 74% |
| 126 | 8.78 to 8.80 | 0.18 | 0.00 | 0.850 | Cl 95% |
| 127 | 9.06 to 9.09 | 0.24 | 0.01 | 0.841 | Cl 62% |
| 128 | 9.12 to 9.14 | 0.19 | 0.01 | 0.840 | Cl 87% |
| 129 | 9.14 to 9.16 | 0.09 | 0.01 | 0.839 | Cl 93% |
| 130 | 9.39 to 9.41 | 0.24 | 0.00 | 0.831 | Cl 73% |
| 131 | 9.62 to 9.68 | 0.17 | 0.00 | 0.823 | Cl 66% |
| 132 | 9.77 to 9.83 | 0.15 | 0.00 | 0.818 | Cl 60% |
| 133 | 10.31 to 10.33 | 0.10 | 0.01 | 0.801 | Cl 97% |
| 134 | 10.33 to 10.35 | 0.11 | 0.02 | 0.800 | Cl 97% |
| 135 | 10.37 to 10.39 | 0.11 | 0.02 | 0.799 | Cl 93% |
| 136 | 10.40 to 10.45 | 0.14 | 0.02 | 0.797 | Cl 65% |
| 137 | 10.62 to 10.63 | −0.21 | 0.01 | 0.790 | Cl 60% |
| 138 | 11.53 to 11.53 | 0.13 | 0.00 | 0.759 | Cl 51% |
| 139 | 12.11 to 12.13 | 0.07 | 0.00 | 0.738 | Cl 99% |
| 140 | 12.13 to 12.15 | 0.08 | 0.00 | 0.737 | Cl 99% |
| 141 | 13.69 to 13.78 | −0.15 | 0.00 | 0.679 | Al 65% |
| 142 | 14.09 to 14.12 | 0.03 | 0.01 | 0.665 | Cl 59% |
| 143 | 14.12 to 14.16 | 0.02 | 0.01 | 0.664 | Cl 75% |
| 144 | 14.27 to 14.44 | 0.05 | 0.01 | 0.657 | Al 65% |
| 145 | 14.57 to 14.63 | 0.14 | 0.00 | 0.647 | Al 66% |
| 146 | 14.77 to 14.86 | 0.16 | 0.03 | 0.640 | Al 66% |
| 147 | 14.85 to 14.92 | 0.05 | 0.02 | 0.636 | Al 66% |
| 148 | 15.23 to 15.28 | 0.22 | 0.01 | 0.623 | Al 66% |
| 149 | 15.35 to 15.40 | 0.15 | 0.01 | 0.618 | Al 64% |
| 150 | 15.93 to 16.00 | 0.08 | 0.00 | 0.596 | P 57% |
| 151 | 16.21 to 16.27 | 0.14 | 0.00 | 0.586 | Al 59% |
| 152 | 16.37 to 16.43 | 0.11 | 0.00 | 0.581 | P 54% |
| 153 | 16.79 to 16.86 | 0.04 | 0.00 | 0.565 | P 60% |
| 154 | 18.89 to 19.00 | 0.10 | 0.00 | 0.490 | B 86% |
| 155 | 19.38 to 19.49 | 0.19 | 0.01 | 0.473 | B 82% |
| 156 | 19.99 to 20.02 | 0.02 | 0.00 | 0.454 | P 61% |
| 157 | 20.16 to 20.20 | 0.02 | 0.00 | 0.448 | P 59% |
| 158 | 20.45 to 20.49 | 0.03 | 0.01 | 0.438 | P 47% |
| 159 | 20.52 to 20.59 | −0.01 | 0.01 | 0.436 | B 69% |
| 160 | 20.67 to 20.77 | 0.00 | 0.00 | 0.430 | B 78% |
| 161 | 23.28 to 23.33 | −0.17 | 0.02 | 0.351 | B 87% |
| 162 | 23.39 to 23.50 | −0.01 | 0.02 | 0.347 | B 86% |

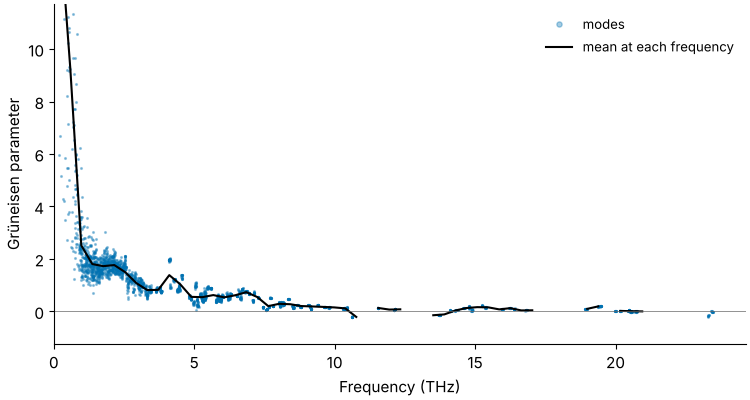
The volume Grüneisen parameters of 2,500 modes of S166 picked at random from the mesh, of which 21 lie outside the plot. A positive one softens as the crystal swells. Modes with a negative one hold 1.9% of the heat capacity at 300 K.

#### Expansion to first order

Warming at a fixed cell builds up a thermal pressure, positive in compression, whose slope with temperature is Σ c·γᵢ/V over the modes, where c is a mode's heat capacity. Letting the cell yield turns that into α = S·Σ c·γ/V. At 300 K, Cv = 2.6661 k per atom and V = 24.478 Å³ per atom, so Cv/V = 1.5038 MPa/K.

| Direction | γ, weighted by heat capacity | Thermal pressure's slope (MPa/K) | α (10⁻⁶/K) |
| --- | --- | --- | --- |
| xx | 1.347 | 2.026 | 38.25 |
| yy | 1.441 | 2.166 | 71.65 |
| zz | 1.196 | 1.798 | 69.20 |
| yz | −0.012 | −0.018 | −19.80 |
| xz | −0.252 | −0.379 | −42.88 |
| xy | 0.359 | 0.539 | 66.89 |

The first three add up to a volume coefficient of 179.1×10⁻⁶/K, and the shears are engineering strains. The tensor's principal values are 14.2, 60.8, 104.1×10⁻⁶/K. Zero-point motion alone swells the static cell by 0.99% in volume. The heat capacity at constant pressure adds T·V·α·C·α, which is 0.2180 k per atom at 300 K.

| T (K) | γ = αBV/Cv | α along a (10⁻⁶/K) | along b | along c | α volume | Volume over the static one (%) | Cp (J/(K mol of atoms)) |
| --- | --- | --- | --- | --- | --- | --- | --- |
| 30 | 2.664 | 16.64 | 57.93 | 30.08 | 99.50 | 1.137 | 5.790 |
| 40 | 2.366 | 20.45 | 65.87 | 34.04 | 117.77 | 1.246 | 7.744 |
| 50 | 2.168 | 23.35 | 71.27 | 36.78 | 130.52 | 1.371 | 9.399 |
| 75 | 1.849 | 28.43 | 79.29 | 41.12 | 149.89 | 1.724 | 12.754 |
| 100 | 1.659 | 31.66 | 83.54 | 43.61 | 160.41 | 2.113 | 15.314 |
| 125 | 1.536 | 33.76 | 86.05 | 45.15 | 166.70 | 2.522 | 17.297 |
| 150 | 1.450 | 35.17 | 87.64 | 46.15 | 170.71 | 2.945 | 18.864 |
| 200 | 1.342 | 36.84 | 89.45 | 47.32 | 175.30 | 3.811 | 21.173 |
| 250 | 1.278 | 37.73 | 90.40 | 47.95 | 177.70 | 4.694 | 22.787 |
| 300 | 1.238 | 38.25 | 90.95 | 48.32 | 179.10 | 5.586 | 23.979 |

Under 30 K the mesh is too coarse for the few modes that count. By 350 K the strain from warming has passed 1.7% in the mean or 3% in one direction, and a theory of first order gives no value.

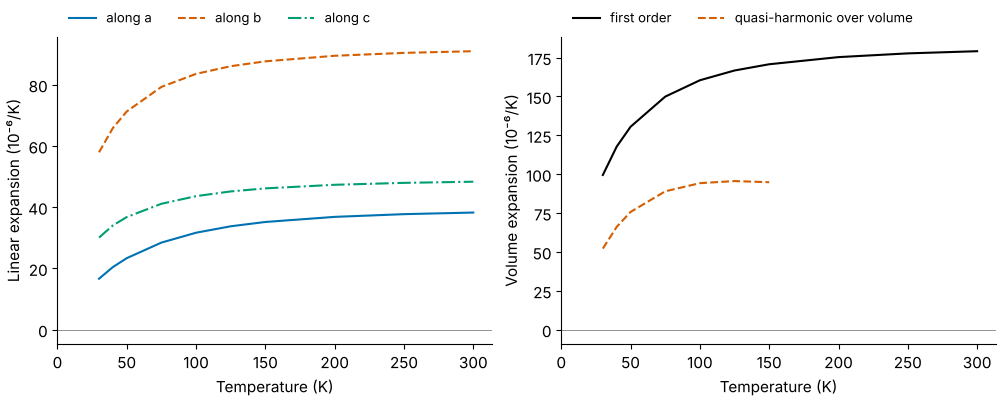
The coefficients of thermal expansion of S166, along the conventional cell's axes to first order (left) and of its volume (right). The first-order curves end before the strain from warming passes 1.7% in the mean or 3% in one direction. The quasi-harmonic curve ends where its least free energy leaves the volumes in the fit, or at 1,000 K.

#### The quasi-harmonic approximation over volume

At each of these volumes the cell's shape and the atoms were relaxed in the static potential, and the phonons were calculated again. Energies are in meV per atom, the static one being measured from the static minimum.

| Change (%) | Volume (Å³/atom) | Static energy | Static pressure (GPa) | Lowest mode (THz) | Mean (THz) | Phonons' free energy at 0 K | 300 K | 600 K | 900 K | In the fit |
| --- | --- | --- | --- | --- | --- | --- | --- | --- | --- | --- |
| −3.5 | 23.622 | 1.09 | 0.429 | 0.10 | 6.316 | 39.18 | −22.71 | −160.95 | −338.08 | no |
| −2.0 | 23.989 | 0.34 | 0.229 | 0.02 | 6.278 | 38.95 | −23.64 | −162.76 | −340.78 | yes |
| −1.0 | 24.233 | 0.08 | 0.109 | 0.07i | 6.255 | 38.80 | −24.25 | −163.94 | −342.53 | yes |
| 0.0 | 24.478 | 0.00 | 0.000 | 0.11i | 6.227 | 38.63 | −25.19 | −165.80 | −345.30 | yes |
| 1.0 | 24.723 | 0.08 | −0.100 | 0.13i | 6.207 | 38.51 | −25.63 | −166.64 | −346.56 | yes |
| 2.0 | 24.968 | 0.30 | −0.190 | 0.15i | 6.186 | 38.38 | −26.27 | −167.89 | −348.42 | yes |
| 3.5 | 25.335 | 0.87 | −0.309 | 0.17i | 6.158 | 38.20 | −27.12 | −169.54 | −350.86 | no |
| 5.0 | 25.702 | 1.70 | −0.409 | 0.20i | 6.132 | 38.04 | −27.92 | −171.07 | −353.12 | no |
| 7.0 | 26.192 | 3.13 | −0.519 | 0.24i | 6.099 | 37.83 | −29.08 | −173.33 | −356.47 | no |
| 9.5 | 26.804 | 5.31 | −0.620 | 0.28i | 6.063 | 37.61 | −30.49 | −176.09 | −360.57 | no |

Modes that are imaginary or under 0.1 THz are left out of the sums, and take their entropy with them. So the fit uses the longest run of volumes round the static one in which a real lowest mode keeps a third of its frequency, the share that is left out changes by under 0.05%, the cell relaxed, and the results lie on smooth curves.

The static energy is fitted by a third-order Birch–Murnaghan curve, which gives the calculated pressures within 0.01 GPa, and the phonons' free energy by a parabola, which misses it at 300 K by at most 0.136 meV per atom. Their sum F is least at the equilibrium volume. There B = V·∂²F/∂V², α = (∂s/∂V)/B with s the entropy, and Cp = Cv + T·V·B·α².

| T (K) | Volume (Å³/atom) | B (GPa) | α volume (10⁻⁶/K) | The same to first order | Cp (J/(K mol of atoms)) |
| --- | --- | --- | --- | --- | --- |
| 0 | 24.6905 | 10.4 | 0.0 | 0.0 | 0.000 |
| 50 | 24.7392 | 10.5 | 75.7 | 130.5 | 9.340 |
| 75 | 24.7906 | 10.6 | 89.0 | 149.9 | 12.585 |
| 100 | 24.8479 | 10.7 | 94.2 | 160.4 | 15.024 |
| 125 | 24.9069 | 10.8 | 95.6 | 166.7 | 16.875 |
| 150 | 24.9664 | 11.0 | 94.8 | 170.7 | 18.305 |

By 200 K the least free energy has left the volumes in the fit, and no value is given.

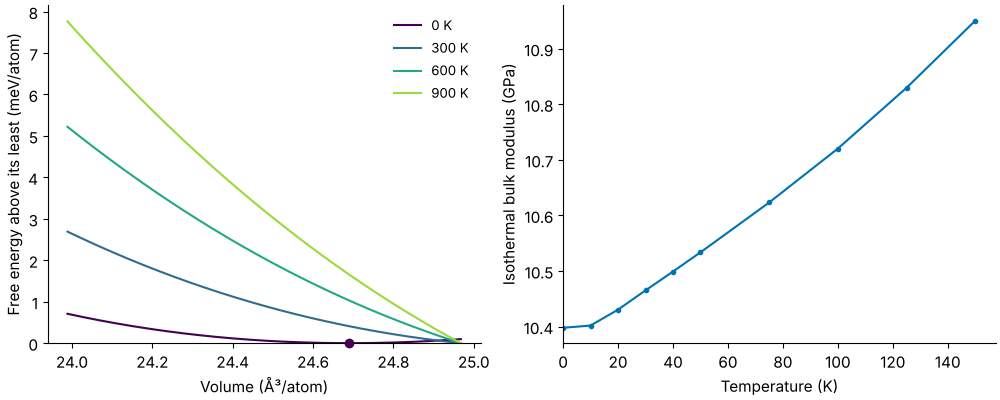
The fitted quasi-harmonic free energy of S166 against volume, each curve measured from its own lowest value, with a dot on each minimum that lies inside the range (left). The bulk modulus is the curvature at the minimum (right).

#### Error bars

The first-order calculation was repeated with a supercell of 216 atoms, a mesh of 6×4×4 and strains of ±1.0%. Its lowest mode is 0.09i THz. At 300 K the two runs give the following.

| Run | α along a (10⁻⁶/K) | along b | along c | α volume | γ = αBV/Cv | Static B (GPa) | Cp (J/(K mol of atoms)) | Entropy (J/(K mol of atoms)) |
| --- | --- | --- | --- | --- | --- | --- | --- | --- |
| Main | 38.25 | 90.95 | 48.32 | 179.10 | 1.24 | 10.39 | 23.98 | 36.33 |
| Repeated | 57.75 | 53.99 | 101.63 | 166.35 | 1.15 | 10.44 | 23.70 | 36.34 |

The route over volume ends at 150 K, so the two theories' difference there is carried to 300 K in proportion to the temperature.

| Value | Source | Arithmetic | Change |
| --- | --- | --- | --- |
| Volume expansion, first order (10⁻⁶/K) | supercell, mesh and strain | 166.35 − 179.10 | −12.75 |
| Volume expansion, first order (10⁻⁶/K) | the two theories | (94.84 − 170.71) × 300/150 | −151.74 |
| Grüneisen parameter, αBV/Cv | supercell, mesh and strain | 1.15 − 1.24 | −0.09 |
| Grüneisen parameter, αBV/Cv | the two theories | −151.74 × 0.0069, which is BV/Cv in 10⁶ K | −1.05 |
| Cp (J/(K mol of atoms)) | supercell, mesh and strain | 23.70 − 23.98 | −0.28 |
| Cp (J/(K mol of atoms)) | the expansion's bar | 2 × 152.27/179.10 × 1.81, which is Cp − Cv | 3.08 |
| Vibrational entropy (J/(K mol of atoms)) | supercell, mesh and strain | 36.34 − 36.33 | 0.01 |
| Static bulk modulus (GPa) | supercell, mesh and strain | 10.44 − 10.39 | 0.05 |

A value's bar is the root of the sum of the squares of its changes, and at least one in the last place that is printed.

### The polymorph's values

| At 300 K | Value | Error bar | The bar covers |
| --- | --- | --- | --- |
| Volume expansion, first order (10⁻⁶/K) | 179.1 | ±152.3 | supercell, mesh and strain; the two theories |
| Grüneisen parameter, αBV/Cv | 1.24 | ±1.05 | supercell, mesh and strain; the two theories |
| Cp (J/(K mol of atoms)) | 23.98 | ±3.09 | supercell, mesh and strain; the expansion's bar |
| Vibrational entropy (J/(K mol of atoms)) | 36.33 | ±0.01 | supercell, mesh and strain |
| Static bulk modulus (GPa) | 10.4 | ±0.1 | supercell, mesh and strain |
| Cp (J/(g K)) | 0.608 | ±0.078 | supercell, mesh and strain; the expansion's bar |
| Debye temperature of the hot limit, from the mean square frequency (K) | 510 | not calculated | nothing |

The linear expansion of S166 at 300 K, to first order and in 10⁻⁶/K, is:

| Run | Along a | Along b | Along c | Least principal value | Middle | Greatest |
| --- | --- | --- | --- | --- | --- | --- |
| Main | 38.2 | 90.9 | 48.3 | 14.2 | 60.8 | 104.1 |
| Repeated with other settings | 57.7 | 54.0 | 101.6 | −18.4 | 57.5 | 127.3 |

As a test, six supercells were drawn from the harmonic phonons' own distribution of displacements, with zero-point motion. This is the rms force that the harmonic constants miss in them, as a share of the whole, at the first of 100, 300 and 600 K where it passes 40%. A large share need not shift an element's mean frequency much.

| T (K) | All atoms of S166 | B | Al | P | Cl | Co | Cu |
| --- | --- | --- | --- | --- | --- | --- | --- |
| 300 | 43% | 29% | 26% | 35% | 47% | 34% | 59% |

No bar covers anharmonicity beyond the quasi-harmonic level or the functional's error. The two runs' linear values differ by over half of their range, so the anisotropy isn't resolved. Even at 100 K the two routes give 160.4 and 94.2 × 10⁻⁶/K for S166, so their difference may be partly numerical. With the force constants interpolated between the supercell's own wave vectors, S166 has imaginary modes down to 0.16i THz, which are left out of any sum that meets them. At q = (−1/15, 1/15, −4/15) in the conventional cell's reciprocal axes, interpolation gives 0.16i THz, and a supercell that holds that wave vector gives 0.29 THz. So that mode is an artefact of the interpolation. The potential has no spins, so magnetic order, its heat capacity and its coupling to the lattice are left out. In S166 43% of the rms force at 300 K isn't harmonic, so its values at that temperature and above are rough. No separate long-range electric term is added to the phonons, so the splitting of longitudinal from transverse optical modes is missing at Γ and rough near it. Values above room temperature assume that the phase survives.



